# Simulated properties of Cs7K6Rb7Tl7N9, polymorph S117

The nominal charges in Cs7K6Rb7Tl7N9 are Cs +1, K +1, Rb +1, Tl +1 and N -3. A structure search gave the polymorphs and their orderings their names. “The learned potential” is the interatomic potential of that search. These logs supplement a report on the compound, whose other calculations supply the inputs that aren't derived here.

S173, an ordered state of polymorph S117, as partly relaxed in r²SCAN+rVV10 with no U, in fractional coordinates:
P1; a 8.650, b 8.899, c 22.274, α 93.1, β 95.2, γ 91.9
Cs 0.042 0.238 0.244
Cs 0.766 0.819 0.959
Cs 0.772 0.409 0.107
Cs 0.487 0.040 0.141
Cs 0.022 0.819 0.137
Cs 0.528 0.636 0.232
Cs 0.490 0.040 0.357
K 0.263 0.897 0.946
K 0.933 0.063 0.752
K 0.395 0.245 0.777
K 0.255 0.522 0.413
K 0.637 0.361 0.610
K 0.736 0.300 0.925
Rb 0.491 0.740 0.764
Rb 0.138 0.130 0.550
Rb 0.109 0.637 0.606
Rb 0.623 0.853 0.551
Rb 0.775 0.421 0.406
Rb 0.978 0.888 0.355
Rb 0.006 0.559 0.808
Tl 0.438 0.633 0.046
Tl 0.130 0.238 0.891
Tl 0.054 0.170 0.029
Tl 0.391 0.281 0.001
Tl 0.387 0.528 0.903
Tl 0.096 0.517 0.987
Tl 0.242 0.415 0.118
N 0.200 0.934 0.267
N 0.718 0.969 0.268
N 0.895 0.595 0.229
N 0.298 0.905 0.237
N 0.004 0.553 0.327
N 0.949 0.575 0.278
N 0.795 0.969 0.228
N 0.675 0.301 0.231
N 0.637 0.264 0.277
Cs has 0 to 8 N at 2.99–3.76 Å (uncounted ones from 3.76); Rb has 0 to 5 N at 2.90–3.25 Å; K has 0 or 1 N at 2.79 Å; N–N contacts of 1.16–1.19 Å.
By those neighbours, the Cs polyhedra share corners, edges and faces with one another and form isolated groups and sheets; the Rb polyhedra share corners with one another and form isolated groups; no two K share an anion; no two Tl share an anion. All the bonds between cations and anions together form isolated groups and sheets.

A calculation below may use another cell or other axes, or relax the structure again.

## Inelastic neutron scattering of polymorph S117

The phonons here are calculated in the learned interatomic potential that was used for the structure search.

A neutron that creates a phonon loses that phonon's energy, so the scattering at each momentum transfer Q maps the spectrum. For one mode of angular frequency ω and eigenvector e, the strength is |Σ b·exp(−Q·U·Q/2)·(Q·e)/√m|²·(n + 1)·ħ/(2ω). Σ runs over the primitive cell's N atoms, b is the natural element's coherent scattering length in pymatgen's table, U the atom's mean square displacement, m its mass and n the mode's occupation. The dynamical matrix is taken at Q with the atoms' positions in its phases, so e already holds the phase factor through which the atoms interfere. S(Q, E) is the sum of the strengths in an energy bin, averaged over the directions of Q, and divided by N and by the bin's width. Modes under 0.1 THz are left out.

### Polymorph S117

The phonons are the learned potential's, from a supercell of 1080 atoms. In each of 40 shells of Q, 0.25 1/Å thick, 100 vectors were drawn at random. The table gives S(Q, E) in thousandths of fm² per meV and atom, averaged over ranges of Q in 1/Å. Empty rows are skipped. Below the optical modes the scattering comes from few of the vectors, and is the least sure. Warming fills the low modes, but its thermal factor also weakens every one-phonon line, so the warm spectrum can lie under the cold one at high energies.

| Energy (meV) | 20 K, Q 0 to 2 | 20 K, Q 2 to 4 | 20 K, Q 4 to 6 | 20 K, Q 6 to 8 | 20 K, Q 8 to 10 | 300 K, Q 2 to 10 |
| --- | --- | --- | --- | --- | --- | --- |
| 0.0 to 2.6 | 28.2 | 182.4 | 488.8 | 896.9 | 1093.0 | 1102.6 |
| 2.6 to 5.2 | 38.6 | 245.5 | 603.2 | 989.0 | 1289.9 | 687.9 |
| 5.2 to 7.7 | 20.1 | 140.8 | 343.7 | 605.6 | 773.4 | 319.9 |
| 7.7 to 10.3 | 7.7 | 50.7 | 127.5 | 219.5 | 281.9 | 90.4 |
| 10.3 to 12.9 | 8.0 | 48.3 | 109.0 | 192.2 | 237.5 | 78.3 |
| 12.9 to 15.5 | 20.5 | 72.9 | 204.3 | 381.9 | 377.5 | 103.5 |
| 15.5 to 18.1 | 26.0 | 116.1 | 274.3 | 443.8 | 512.8 | 130.7 |
| 18.1 to 20.7 | 20.1 | 80.9 | 203.0 | 367.6 | 404.7 | 97.8 |
| 20.7 to 23.2 | 2.0 | 16.5 | 53.6 | 77.2 | 88.4 | 20.5 |
| 25.8 to 28.4 | 0.6 | 10.1 | 34.9 | 52.4 | 59.3 | 11.7 |
| 28.4 to 31.0 | 0.7 | 11.6 | 32.9 | 51.7 | 63.8 | 10.6 |
| 31.0 to 33.6 | 0.8 | 10.1 | 32.3 | 45.7 | 55.3 | 10.4 |
| 43.9 to 46.5 | 0.4 | 7.0 | 23.4 | 31.6 | 39.9 | 6.6 |
| 77.5 to 80.1 | 0.2 | 7.6 | 26.5 | 38.7 | 50.8 | 5.9 |
| 165.3 to 167.9 | 0.5 | 2.1 | 5.8 | 9.8 | 11.7 | 1.2 |
| 211.8 to 214.3 | 0.2 | 3.2 | 4.6 | 5.8 | 11.3 | 1.5 |
| 224.7 to 227.3 | 0.2 | 2.9 | 4.3 | 4.9 | 11.6 | 1.3 |
| 227.3 to 229.8 | 0.2 | 3.0 | 4.0 | 5.1 | 10.0 | 1.2 |
| 255.7 to 258.2 | 0.1 | 3.0 | 3.5 | 4.3 | 12.0 | 1.2 |
| 258.2 to 260.8 | 0.0 | 0.0 | 0.1 | 0.1 | 0.0 | 0.0 |

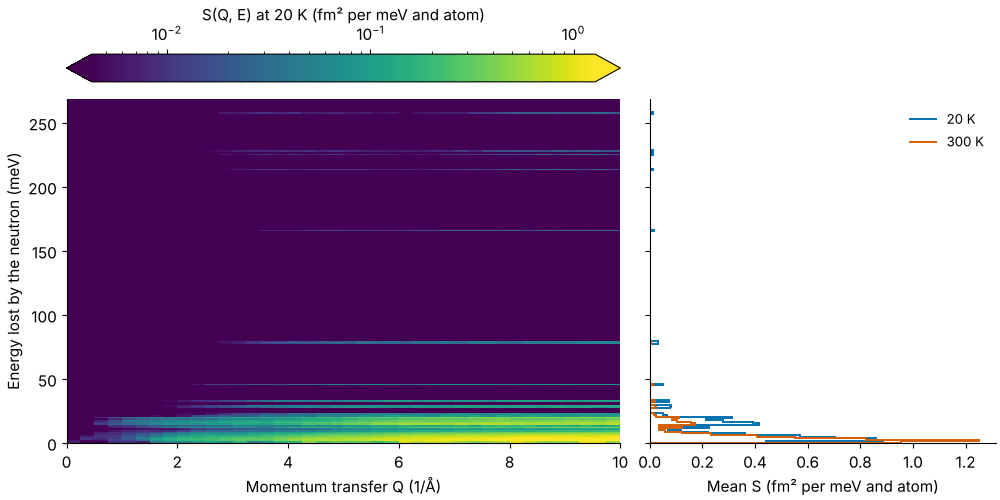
The coherent one-phonon scattering by a powder of S117 at 20 K (left, on a logarithmic scale), and its mean over Q from 2 to 10 1/Å at two temperatures (right). The speckle comes from sampling 100 vectors in each shell of Q.

These are the peaks of the mean spectrum at 20 K. A peak is a bin, 1.29 meV wide, that stands over three combined standard errors above the dip between it and any higher one. The search starts after the first bin that lies wholly above 0.1 THz, and at most the ten highest are listed. The spectrum is highest at 1.9 meV, with S = 0.8880 ±0.0094, but that bin doesn't pass this test, so the table omits it.

| Energy (meV) | THz | S (fm² per meV and atom) | Standard error of S over ten batches of directions |
| --- | --- | --- | --- |
| 12.3 | 2.97 | 0.2238 | ±0.0058 |
| 14.8 | 3.59 | 0.4140 | ±0.0067 |
| 20.0 | 4.84 | 0.3132 | ±0.0041 |
| 29.1 | 7.02 | 0.0801 | ±0.0025 |
| 32.9 | 7.96 | 0.0718 | ±0.0019 |
| 45.8 | 11.08 | 0.0509 | ±0.0015 |
| 79.4 | 19.20 | 0.0313 | ±0.0014 |
| 165.9 | 40.12 | 0.0147 | ±0.0004 |
| 213.7 | 51.67 | 0.0124 | ±0.0004 |
| 225.3 | 54.48 | 0.0119 | ±0.0003 |

### Limits

As a test, six supercells were drawn from the harmonic phonons' own distribution of displacements, with zero-point motion. This is the rms force that the harmonic constants miss in them, as a share of the whole, at the first of 100, 300 and 600 K where it passes 40%. The test's supercell is smaller than the phonons', and has harmonic constants of its own. A large share need not shift an element's mean frequency much.

| T (K) | All atoms of S117 | N | K | Rb | Cs | Tl |
| --- | --- | --- | --- | --- | --- | --- |
| 100 | 46% | 46% | 21% | 27% | 34% | 21% |

The bars cover the sampling alone. Incoherent scattering, absorption, scattering by several phonons and the modes' widths are left out, as is which Q and E an instrument can reach. For these phonons DFT's structure of S117 was relaxed afresh in the learned potential, which changed it by −3.3% in volume and up to 0.66 Å in an atom's place. The phonons are those of the result, which can differ from the search's structure too. In S117 46% of the rms force at 100 K isn't harmonic, so its values at that temperature and above are rough. No separate long-range electric term is added to the phonons, so the splitting of longitudinal from transverse optical modes is missing at Γ and rough near it.

## Local structure and the atoms' vibrations of polymorph S117

The phonons here are calculated in the learned interatomic potential that was used for the structure search.

Total scattering and X-ray absorption fine structure see distances between atoms, blurred by vibration. Neighbours tend to move together, so the blur is less than their separate motions would give. For two atoms joined by the unit vector d, the mean square relative displacement is σ² = d·U₁·d + d·U₂·d − 2⟨(d·u₁)(d·u₂)⟩, where U is an atom's own mean square displacement and the last term is summed over all the phonons with their phases.

### Polymorph S117

The phonons are the learned potential's, from a supercell of 1080 atoms and a mesh of 10×10×4 wave vectors. Distances are those of its static structure, with no thermal expansion.

#### Near contacts

Each row is a set of contacts that symmetry makes equal, in the first shell of its two elements. Two elements are listed if their shortest distance is within 1.25 times the larger of their nearest-neighbour distances. A shell ends at the widest gap in their distances that begins within 1.35 times the shortest. σ² is in Å². The last column is the share of the two atoms' separate motion at 300 K that their moving together removes.

| Pair | Length (Å) | In the primitive cell | σ² at 20 K | σ² at 100 K | σ² at 200 K | σ² at 300 K | σ² at 450 K | σ² at 600 K | Correlation |
| --- | --- | --- | --- | --- | --- | --- | --- | --- | --- |
| N–N | 1.155 | 1 | 0.0014 | 0.0014 | 0.0014 | 0.0014 | 0.0015 | 0.0015 | 98% |
| N–N | 1.156 | 1 | 0.0014 | 0.0014 | 0.0014 | 0.0014 | 0.0014 | 0.0015 | 98% |
| N–N | 1.175 | 1 | 0.0013 | 0.0013 | 0.0013 | 0.0013 | 0.0013 | 0.0013 | 98% |
| N–N | 1.175 | 1 | 0.0013 | 0.0013 | 0.0013 | 0.0013 | 0.0013 | 0.0014 | 98% |
| N–N | 1.186 | 1 | 0.0013 | 0.0013 | 0.0013 | 0.0013 | 0.0014 | 0.0014 | 98% |
| K–N | 2.881 | 1 | 0.0093 | 0.0144 | 0.0251 | 0.0364 | 0.0537 | 0.0712 | 68% |
| Rb–N | 2.953 | 1 | 0.0076 | 0.0113 | 0.0189 | 0.0272 | 0.0400 | 0.0529 | 71% |
| Rb–N | 3.008 | 1 | 0.0097 | 0.0141 | 0.0242 | 0.0350 | 0.0516 | 0.0684 | 76% |
| Rb–N | 3.016 | 1 | 0.0086 | 0.0141 | 0.0247 | 0.0360 | 0.0532 | 0.0706 | 65% |
| Rb–N | 3.028 | 1 | 0.0095 | 0.0135 | 0.0227 | 0.0327 | 0.0481 | 0.0637 | 78% |
| Rb–N | 3.085 | 1 | 0.0089 | 0.0166 | 0.0298 | 0.0437 | 0.0648 | 0.0860 | 54% |
| Cs–N | 3.062 | 1 | 0.0077 | 0.0106 | 0.0175 | 0.0252 | 0.0369 | 0.0489 | 75% |
| Cs–N | 3.062 | 1 | 0.0071 | 0.0098 | 0.0160 | 0.0229 | 0.0336 | 0.0444 | 72% |
| Cs–N | 3.113 | 1 | 0.0086 | 0.0118 | 0.0197 | 0.0284 | 0.0417 | 0.0553 | 66% |
| Cs–N | 3.118 | 1 | 0.0083 | 0.0126 | 0.0215 | 0.0311 | 0.0459 | 0.0608 | 68% |
| Cs–N | 3.130 | 1 | 0.0072 | 0.0096 | 0.0151 | 0.0214 | 0.0313 | 0.0413 | 78% |
| Cs–N | 3.141 | 1 | 0.0077 | 0.0115 | 0.0194 | 0.0280 | 0.0412 | 0.0545 | 69% |
| Cs–N | 3.159 | 1 | 0.0073 | 0.0120 | 0.0210 | 0.0306 | 0.0451 | 0.0598 | 62% |
| Cs–N | 3.161 | 1 | 0.0084 | 0.0128 | 0.0221 | 0.0321 | 0.0474 | 0.0628 | 70% |
| Cs–N | 3.163 | 1 | 0.0085 | 0.0128 | 0.0220 | 0.0319 | 0.0471 | 0.0624 | 62% |
| Cs–N | 3.167 | 1 | 0.0069 | 0.0114 | 0.0198 | 0.0288 | 0.0425 | 0.0563 | 62% |
| Cs–N | 3.186 | 1 | 0.0076 | 0.0109 | 0.0178 | 0.0254 | 0.0372 | 0.0492 | 74% |
| Cs–N | 3.191 | 1 | 0.0088 | 0.0128 | 0.0217 | 0.0314 | 0.0463 | 0.0613 | 70% |
| Cs–N | 3.193 | 1 | 0.0060 | 0.0097 | 0.0164 | 0.0236 | 0.0346 | 0.0458 | 70% |
| Cs–N | 3.197 | 1 | 0.0090 | 0.0149 | 0.0262 | 0.0381 | 0.0564 | 0.0748 | 58% |
| Cs–N | 3.205 | 1 | 0.0081 | 0.0116 | 0.0192 | 0.0276 | 0.0405 | 0.0535 | 70% |
| Cs–N | 3.213 | 1 | 0.0082 | 0.0114 | 0.0187 | 0.0268 | 0.0394 | 0.0521 | 74% |
| Cs–N | 3.239 | 1 | 0.0087 | 0.0127 | 0.0212 | 0.0306 | 0.0450 | 0.0596 | 67% |
| Cs–N | 3.290 | 1 | 0.0091 | 0.0142 | 0.0243 | 0.0352 | 0.0520 | 0.0689 | 68% |
| Cs–N | 3.317 | 1 | 0.0085 | 0.0127 | 0.0214 | 0.0309 | 0.0455 | 0.0602 | 66% |
| Cs–N | 3.335 | 1 | 0.0093 | 0.0166 | 0.0292 | 0.0425 | 0.0629 | 0.0834 | 48% |
| Cs–N | 3.383 | 1 | 0.0105 | 0.0194 | 0.0349 | 0.0511 | 0.0758 | 0.1007 | 57% |
| Cs–N | 3.389 | 1 | 0.0093 | 0.0155 | 0.0270 | 0.0392 | 0.0579 | 0.0768 | 61% |
| Cs–N | 3.396 | 1 | 0.0104 | 0.0188 | 0.0336 | 0.0493 | 0.0731 | 0.0970 | 43% |
| Cs–N | 3.404 | 1 | 0.0125 | 0.0287 | 0.0534 | 0.0790 | 0.1176 | 0.1565 | 26% |
| Cs–N | 3.535 | 1 | 0.0104 | 0.0201 | 0.0363 | 0.0532 | 0.0789 | 0.1048 | 41% |
| Cs–N | 3.570 | 1 | 0.0145 | 0.0369 | 0.0696 | 0.1031 | 0.1538 | 0.2046 | 14% |
| Cs–N | 3.590 | 1 | 0.0133 | 0.0322 | 0.0604 | 0.0893 | 0.1331 | 0.1770 | 17% |
| Cs–N | 3.719 | 1 | 0.0078 | 0.0165 | 0.0303 | 0.0445 | 0.0660 | 0.0876 | 52% |
| K–Tl | 3.508 | 1 | 0.0052 | 0.0099 | 0.0181 | 0.0267 | 0.0396 | 0.0527 | 63% |
| K–Tl | 3.540 | 1 | 0.0054 | 0.0106 | 0.0195 | 0.0287 | 0.0427 | 0.0568 | 59% |
| K–Tl | 3.544 | 1 | 0.0056 | 0.0115 | 0.0212 | 0.0313 | 0.0466 | 0.0620 | 63% |
| K–Tl | 3.555 | 1 | 0.0052 | 0.0104 | 0.0191 | 0.0282 | 0.0419 | 0.0557 | 57% |
| K–Tl | 3.574 | 1 | 0.0062 | 0.0124 | 0.0229 | 0.0339 | 0.0505 | 0.0672 | 68% |
| K–Tl | 3.606 | 1 | 0.0061 | 0.0118 | 0.0218 | 0.0321 | 0.0479 | 0.0637 | 59% |
| K–Tl | 3.620 | 1 | 0.0062 | 0.0136 | 0.0254 | 0.0376 | 0.0560 | 0.0745 | 51% |
| K–Tl | 3.629 | 1 | 0.0062 | 0.0133 | 0.0248 | 0.0367 | 0.0547 | 0.0728 | 55% |
| K–Tl | 3.679 | 1 | 0.0070 | 0.0164 | 0.0309 | 0.0459 | 0.0685 | 0.0912 | 49% |
| K–Tl | 3.681 | 1 | 0.0062 | 0.0135 | 0.0253 | 0.0374 | 0.0558 | 0.0742 | 47% |
| K–Tl | 3.707 | 1 | 0.0069 | 0.0155 | 0.0292 | 0.0433 | 0.0646 | 0.0860 | 49% |
| K–Tl | 3.712 | 1 | 0.0072 | 0.0164 | 0.0310 | 0.0460 | 0.0687 | 0.0914 | 50% |
| K–Tl | 3.766 | 1 | 0.0080 | 0.0204 | 0.0391 | 0.0581 | 0.0868 | 0.1156 | 38% |
| K–Tl | 3.818 | 1 | 0.0072 | 0.0171 | 0.0325 | 0.0483 | 0.0721 | 0.0959 | 39% |
| Rb–Tl | 3.628 | 1 | 0.0043 | 0.0100 | 0.0191 | 0.0284 | 0.0424 | 0.0565 | 65% |
| Rb–Tl | 3.760 | 1 | 0.0052 | 0.0139 | 0.0268 | 0.0399 | 0.0596 | 0.0794 | 52% |
| Rb–Tl | 3.761 | 1 | 0.0053 | 0.0143 | 0.0277 | 0.0413 | 0.0617 | 0.0822 | 57% |
| Rb–Tl | 4.148 | 1 | 0.0074 | 0.0240 | 0.0470 | 0.0702 | 0.1051 | 0.1401 | 28% |
| Cs–Tl | 3.742 | 1 | 0.0036 | 0.0091 | 0.0175 | 0.0261 | 0.0390 | 0.0519 | 65% |
| Cs–Tl | 3.778 | 1 | 0.0039 | 0.0104 | 0.0201 | 0.0300 | 0.0448 | 0.0597 | 63% |
| Cs–Tl | 3.792 | 1 | 0.0035 | 0.0090 | 0.0172 | 0.0256 | 0.0383 | 0.0510 | 58% |
| Cs–Tl | 3.793 | 1 | 0.0038 | 0.0099 | 0.0191 | 0.0284 | 0.0425 | 0.0566 | 64% |
| Cs–Tl | 3.807 | 1 | 0.0039 | 0.0106 | 0.0204 | 0.0304 | 0.0454 | 0.0605 | 65% |
| Cs–Tl | 3.929 | 1 | 0.0048 | 0.0143 | 0.0278 | 0.0415 | 0.0621 | 0.0828 | 60% |
| Cs–Tl | 3.954 | 1 | 0.0045 | 0.0131 | 0.0254 | 0.0379 | 0.0567 | 0.0756 | 42% |
| Cs–Tl | 3.980 | 1 | 0.0057 | 0.0185 | 0.0362 | 0.0541 | 0.0809 | 0.1079 | 41% |
| Cs–Tl | 3.999 | 1 | 0.0050 | 0.0154 | 0.0300 | 0.0448 | 0.0671 | 0.0894 | 42% |
| Cs–Tl | 4.009 | 1 | 0.0063 | 0.0212 | 0.0417 | 0.0624 | 0.0934 | 0.1245 | 39% |
| Cs–Tl | 4.014 | 1 | 0.0061 | 0.0202 | 0.0397 | 0.0593 | 0.0888 | 0.1183 | 38% |
| Cs–Tl | 4.029 | 1 | 0.0055 | 0.0177 | 0.0347 | 0.0518 | 0.0776 | 0.1034 | 36% |
| Cs–Tl | 4.051 | 1 | 0.0053 | 0.0167 | 0.0327 | 0.0489 | 0.0732 | 0.0976 | 41% |
| Cs–Tl | 4.067 | 1 | 0.0052 | 0.0163 | 0.0318 | 0.0475 | 0.0710 | 0.0947 | 40% |
| Cs–Tl | 4.078 | 1 | 0.0050 | 0.0155 | 0.0302 | 0.0452 | 0.0676 | 0.0901 | 38% |
| Cs–Tl | 4.139 | 1 | 0.0062 | 0.0209 | 0.0410 | 0.0613 | 0.0919 | 0.1224 | 30% |
| Cs–Tl | 4.157 | 1 | 0.0065 | 0.0223 | 0.0438 | 0.0654 | 0.0980 | 0.1306 | 28% |
| Cs–Tl | 4.169 | 1 | 0.0057 | 0.0187 | 0.0367 | 0.0548 | 0.0820 | 0.1093 | 32% |
| Cs–Tl | 4.403 | 1 | 0.0081 | 0.0300 | 0.0593 | 0.0888 | 0.1330 | 0.1773 | 19% |
| Cs–Tl | 4.434 | 1 | 0.0068 | 0.0239 | 0.0470 | 0.0703 | 0.1053 | 0.1403 | 20% |
| Cs–Tl | 4.593 | 1 | 0.0060 | 0.0204 | 0.0401 | 0.0600 | 0.0899 | 0.1198 | 25% |
| Cs–Tl | 4.774 | 1 | 0.0078 | 0.0288 | 0.0569 | 0.0851 | 0.1276 | 0.1700 | 12% |
| Tl–Tl | 3.098 | 1 | 0.0023 | 0.0051 | 0.0096 | 0.0142 | 0.0211 | 0.0281 | 82% |
| Tl–Tl | 3.106 | 1 | 0.0023 | 0.0050 | 0.0094 | 0.0139 | 0.0207 | 0.0276 | 76% |
| Tl–Tl | 3.113 | 1 | 0.0023 | 0.0051 | 0.0097 | 0.0144 | 0.0215 | 0.0286 | 81% |
| Tl–Tl | 3.129 | 1 | 0.0023 | 0.0051 | 0.0096 | 0.0142 | 0.0211 | 0.0281 | 77% |
| Tl–Tl | 3.145 | 1 | 0.0024 | 0.0053 | 0.0101 | 0.0149 | 0.0223 | 0.0297 | 75% |
| Tl–Tl | 3.149 | 1 | 0.0024 | 0.0056 | 0.0105 | 0.0156 | 0.0234 | 0.0311 | 77% |
| Tl–Tl | 3.172 | 1 | 0.0025 | 0.0059 | 0.0112 | 0.0167 | 0.0249 | 0.0332 | 75% |
| Tl–Tl | 3.192 | 1 | 0.0026 | 0.0062 | 0.0119 | 0.0176 | 0.0263 | 0.0350 | 71% |
| Tl–Tl | 3.193 | 1 | 0.0026 | 0.0062 | 0.0118 | 0.0175 | 0.0262 | 0.0349 | 74% |
| Tl–Tl | 3.201 | 1 | 0.0027 | 0.0068 | 0.0130 | 0.0193 | 0.0289 | 0.0385 | 74% |
| Tl–Tl | 3.211 | 1 | 0.0027 | 0.0065 | 0.0124 | 0.0184 | 0.0274 | 0.0365 | 74% |
| Tl–Tl | 3.222 | 1 | 0.0029 | 0.0074 | 0.0143 | 0.0212 | 0.0318 | 0.0423 | 74% |
| Tl–Tl | 3.237 | 1 | 0.0027 | 0.0066 | 0.0125 | 0.0187 | 0.0279 | 0.0371 | 73% |
| Tl–Tl | 3.285 | 1 | 0.0033 | 0.0094 | 0.0183 | 0.0273 | 0.0408 | 0.0543 | 69% |
| Tl–Tl | 3.300 | 1 | 0.0030 | 0.0077 | 0.0147 | 0.0219 | 0.0328 | 0.0437 | 65% |
| Tl–Tl | 3.344 | 1 | 0.0022 | 0.0046 | 0.0085 | 0.0126 | 0.0189 | 0.0251 | 76% |

Where a shell is narrow, a measurement sees its thermal σ² and the static variance of its lengths added together. By kind, and split at any gap of over 0.2 Å, these are:

| Pair | Contacts in the primitive cell | Mean length (Å) | Static variance (Å²) | Thermal σ² at 20 K (Å²) | At 300 K | Range of lengths (Å) | Range of σ² at 300 K |
| --- | --- | --- | --- | --- | --- | --- | --- |
| N–N | 5 | 1.169 | 0.0001 | 0.0013 | 0.0014 | 1.155 to 1.186 | 0.0013 to 0.0014 |
| K–N | 1 | 2.881 | 0.0000 | 0.0093 | 0.0364 | 2.881 to 2.881 | 0.0364 to 0.0364 |
| Rb–N | 5 | 3.018 | 0.0018 | 0.0089 | 0.0349 | 2.953 to 3.085 | 0.0272 to 0.0437 |
| Cs–N | 28 | 3.272 | 0.0279 | 0.0089 | 0.0393 | 3.062 to 3.719 | 0.0214 to 0.1031 |
| K–Tl | 14 | 3.639 | 0.0079 | 0.0063 | 0.0382 | 3.508 to 3.818 | 0.0267 to 0.0581 |
| Rb–Tl from 3.63 Å | 3 | 3.716 | 0.0039 | 0.0050 | 0.0365 | 3.628 to 3.761 | 0.0284 to 0.0413 |
| Rb–Tl from 4.15 Å | 1 | 4.148 | 0.0000 | 0.0074 | 0.0702 | 4.148 to 4.148 | 0.0702 to 0.0702 |
| Cs–Tl from 3.74 Å | 18 | 3.971 | 0.0177 | 0.0050 | 0.0453 | 3.742 to 4.169 | 0.0256 to 0.0654 |
| Cs–Tl from 4.40 Å | 4 | 4.551 | 0.0218 | 0.0072 | 0.0761 | 4.403 to 4.774 | 0.0600 to 0.0888 |
| Tl–Tl | 16 | 3.194 | 0.0049 | 0.0026 | 0.0174 | 3.098 to 3.344 | 0.0126 to 0.0273 |

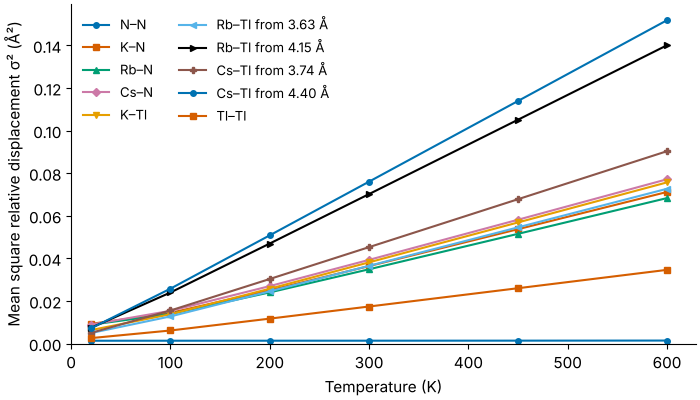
The mean σ² of each kind of near contact in S117. A stiff bond has a small value that rises slowly.

#### Pair distribution

Every pair within 13.5 Å adds a Gaussian of variance σ² at its distance. With ρᵢⱼ(r) the pairs of two elements per Å and per atom, each counted from both of its atoms, ρ the atoms per Å³ and w an element's weight, G(r) = Σ wᵢ·wⱼ·ρᵢⱼ(r)/(⟨w⟩²·r) − 4πr·ρ. Here ρ = 1/45.778. For X-rays w is taken as the atomic number, and for neutrons it is the natural element's scattering length in pymatgen's table. At 300 K, in 1/Å²:

| r (Å) | X-rays | neutrons |
| --- | --- | --- |
| 1.20 | −0.27 | 2.73 |
| 1.30 | −0.36 | −0.35 |
| 1.40 | −0.38 | −0.38 |
| 1.50 | −0.41 | −0.41 |
| 1.60 | −0.44 | −0.44 |
| 1.70 | −0.47 | −0.47 |
| 1.80 | −0.49 | −0.49 |
| 1.90 | −0.52 | −0.52 |
| 2.00 | −0.55 | −0.55 |
| 2.10 | −0.58 | −0.58 |
| 2.20 | −0.60 | −0.60 |
| 2.30 | −0.63 | −0.48 |
| 2.40 | −0.65 | −0.40 |
| 2.50 | −0.68 | −0.65 |
| 2.60 | −0.71 | −0.63 |
| 2.70 | −0.71 | −0.54 |
| 2.80 | −0.64 | −0.33 |
| 2.90 | −0.21 | 0.10 |
| 3.00 | 0.96 | 0.82 |
| 3.10 | 2.37 | 1.53 |
| 3.20 | 2.67 | 1.67 |
| 3.30 | 1.78 | 1.22 |
| 3.40 | 0.76 | 0.70 |
| 3.50 | 0.26 | 0.43 |
| 3.60 | 0.30 | 0.41 |
| 3.70 | 0.56 | 0.50 |
| 3.80 | 0.77 | 0.57 |
| 3.90 | 0.83 | 0.58 |
| 4.00 | 0.78 | 0.52 |
| 4.10 | 0.67 | 0.41 |
| 4.20 | 0.51 | 0.29 |
| 4.30 | 0.34 | 0.17 |
| 4.40 | 0.18 | 0.07 |
| 4.50 | 0.05 | 0.00 |
| 4.60 | −0.06 | −0.04 |
| 4.70 | −0.16 | −0.09 |
| 4.80 | −0.22 | −0.14 |
| 4.90 | −0.18 | −0.18 |
| 5.00 | −0.03 | −0.18 |
| 5.10 | 0.10 | −0.18 |
| 5.20 | 0.03 | −0.22 |
| 5.30 | −0.19 | −0.28 |
| 5.40 | −0.35 | −0.29 |
| 5.50 | −0.35 | −0.23 |
| 5.60 | −0.23 | −0.14 |
| 5.70 | −0.06 | −0.05 |
| 5.80 | 0.09 | 0.01 |
| 5.90 | 0.17 | 0.03 |
| 6.00 | 0.21 | 0.03 |
| 6.10 | 0.23 | 0.06 |
| 6.20 | 0.24 | 0.12 |
| 6.30 | 0.22 | 0.19 |
| 6.40 | 0.16 | 0.26 |
| 6.50 | 0.08 | 0.32 |
| 6.60 | 0.06 | 0.37 |
| 6.70 | 0.15 | 0.42 |
| 6.80 | 0.32 | 0.47 |
| 6.90 | 0.48 | 0.49 |
| 7.00 | 0.57 | 0.47 |
| 7.10 | 0.57 | 0.41 |
| 7.20 | 0.49 | 0.33 |
| 7.30 | 0.37 | 0.25 |
| 7.40 | 0.24 | 0.17 |
| 7.50 | 0.13 | 0.11 |
| 7.60 | 0.04 | 0.07 |
| 7.70 | −0.04 | 0.05 |
| 7.80 | −0.10 | 0.04 |
| 7.90 | −0.14 | 0.04 |
| 8.00 | −0.14 | 0.05 |

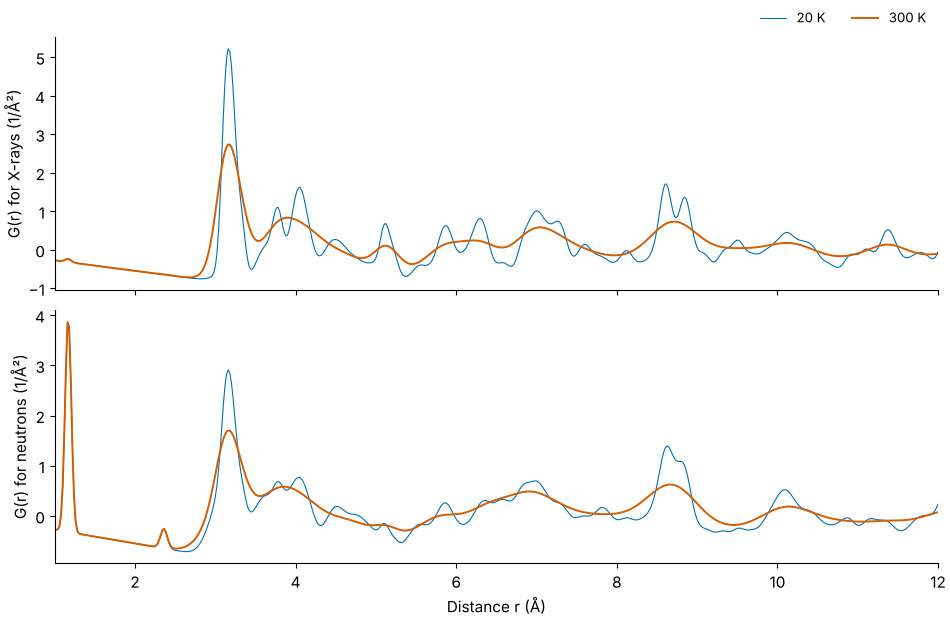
The reduced pair distribution function of S117 at 20 and 300 K, weighted for X-rays and for neutrons. The peaks' widths come from harmonic vibration alone, with no instrument's blur.

#### Kinetic energies and isotopes

An atom's kinetic energy K is half of its share of every mode's energy, and its mean force constant is its mass times its mean square angular frequency. K exceeds the classical 3kT/2 by an amount that, when hot, goes as the force constant over the mass, so among one element's sites the stiffest draws the heavy isotopes most. Modes too soft to count elsewhere are given their classical energy here. For a nominal isotope one unit heavier than the element's mean mass m, whether or not it has one, ln β = (K/kT − 3/2)/(m + 1), to first order in the mass. For the first site below at 300 K that is (62.271/25.852 − 1.5)/(14.01 + 1) = 60.55×10⁻³. Between two phases at equilibrium the difference of their 1000 ln β is the vibrational part of the fractionation, per thousand. In the heaviest elements the nucleus's size matters more.

| Element | Atoms | Nearest neighbour (Å) | K at 20 K (meV) | K at 300 K | K at 600 K | Force constant (N/m) | 1000 ln β at 300 K | At 600 K |
| --- | --- | --- | --- | --- | --- | --- | --- | --- |
| N | 1 | 1.175 | 40.001 | 62.271 | 94.562 | 481 | 60.55 | 21.92 |
| N | 1 | 1.155 | 41.317 | 62.097 | 94.067 | 459 | 60.11 | 21.28 |
| N | 1 | 1.175 | 46.261 | 65.847 | 96.099 | 504 | 69.77 | 23.90 |
| N | 1 | 1.175 | 40.863 | 62.567 | 94.721 | 485 | 61.32 | 22.12 |
| N | 1 | 1.186 | 44.650 | 64.846 | 95.233 | 475 | 67.19 | 22.78 |
| N | 1 | 1.175 | 73.099 | 85.430 | 110.697 | 951 | 120.25 | 42.71 |
| N | 1 | 1.155 | 40.953 | 62.072 | 94.084 | 460 | 60.04 | 21.30 |
| N | 1 | 1.156 | 41.959 | 62.265 | 94.118 | 459 | 60.54 | 21.35 |
| N | 1 | 1.156 | 40.960 | 61.890 | 93.909 | 454 | 59.57 | 21.08 |
| K | 1 | 3.508 | 8.343 | 39.427 | 77.882 | 20 | 0.63 | 0.16 |
| K | 1 | 3.606 | 6.283 | 39.127 | 77.731 | 11 | 0.34 | 0.08 |
| K | 1 | 3.574 | 6.718 | 39.181 | 77.758 | 13 | 0.39 | 0.10 |
| K | 1 | 2.881 | 6.441 | 39.157 | 77.746 | 12 | 0.37 | 0.09 |
| K | 1 | 4.487 | 5.219 | 39.002 | 77.668 | 7 | 0.22 | 0.05 |
| K | 1 | 3.540 | 7.890 | 39.352 | 77.844 | 18 | 0.55 | 0.14 |
| Rb | 1 | 3.760 | 4.405 | 38.927 | 77.630 | 10 | 0.07 | 0.02 |
| Rb | 1 | 4.485 | 4.067 | 38.895 | 77.615 | 8 | 0.05 | 0.01 |
| Rb | 1 | 4.485 | 4.113 | 38.899 | 77.617 | 8 | 0.05 | 0.01 |
| Rb | 1 | 4.487 | 3.970 | 38.886 | 77.610 | 7 | 0.05 | 0.01 |
| Rb | 1 | 3.008 | 4.941 | 38.997 | 77.666 | 15 | 0.10 | 0.02 |
| Rb | 1 | 2.953 | 5.398 | 39.051 | 77.693 | 19 | 0.12 | 0.03 |
| Rb | 1 | 3.628 | 4.998 | 38.987 | 77.660 | 14 | 0.09 | 0.02 |
| Cs | 1 | 3.113 | 5.212 | 39.037 | 77.686 | 28 | 0.07 | 0.02 |
| Cs | 1 | 3.929 | 4.165 | 38.904 | 77.619 | 13 | 0.04 | 0.01 |
| Cs | 1 | 3.159 | 5.321 | 39.025 | 77.680 | 26 | 0.07 | 0.02 |
| Cs | 1 | 3.062 | 4.973 | 38.999 | 77.667 | 23 | 0.06 | 0.02 |
| Cs | 1 | 3.141 | 4.744 | 38.974 | 77.654 | 21 | 0.06 | 0.01 |
| Cs | 1 | 3.163 | 4.752 | 38.974 | 77.655 | 21 | 0.06 | 0.01 |
| Cs | 1 | 3.062 | 4.856 | 39.002 | 77.668 | 24 | 0.06 | 0.02 |
| Tl | 1 | 3.098 | 5.372 | 39.034 | 77.684 | 42 | 0.05 | 0.01 |
| Tl | 1 | 3.129 | 5.353 | 39.041 | 77.688 | 43 | 0.05 | 0.01 |
| Tl | 1 | 3.113 | 5.269 | 39.022 | 77.678 | 40 | 0.05 | 0.01 |
| Tl | 1 | 3.106 | 6.052 | 39.114 | 77.724 | 55 | 0.06 | 0.02 |
| Tl | 1 | 3.106 | 5.284 | 39.026 | 77.680 | 40 | 0.05 | 0.01 |
| Tl | 1 | 3.172 | 5.577 | 39.052 | 77.693 | 44 | 0.05 | 0.01 |
| Tl | 1 | 3.098 | 5.496 | 39.053 | 77.694 | 45 | 0.05 | 0.01 |

### Limits

As a test, six supercells were drawn from the harmonic phonons' own distribution of displacements, with zero-point motion. This is the rms force that the harmonic constants miss in them, as a share of the whole, at the first of 100, 300 and 600 K where it passes 40%. The test's supercell is smaller than the phonons', and has harmonic constants of its own. A large share need not shift an element's mean frequency much.

| T (K) | All atoms of S117 | N | K | Rb | Cs | Tl |
| --- | --- | --- | --- | --- | --- | --- |
| 100 | 46% | 46% | 21% | 27% | 34% | 21% |

The motion is harmonic, so the peaks are symmetric. These values have no error bar of their own. For these phonons DFT's structure of S117 was relaxed afresh in the learned potential, which changed it by −3.3% in volume and up to 0.66 Å in an atom's place. The phonons are those of the result, which can differ from the search's structure too. In S117 46% of the rms force at 100 K isn't harmonic, so its values at that temperature and above are rough. No separate long-range electric term is added to the phonons, so the splitting of longitudinal from transverse optical modes is missing at Γ and rough near it. The Cs–N shell has no clear end, as the next distance after 3.719 Å is 3.860 Å.

